# Simulated properties of TaTlRuO5, polymorph S9 (part 2 of 2)

The nominal charges in TaTlRuO5 are Ta +5, Tl +1, Ru +4 and O -2. A structure search gave the polymorphs and their orderings their names. “The learned potential” is the interatomic potential of that search. PET-MAD and PET-OMat are open learned potentials, and are named wherever they're used. These logs supplement a report on the compound, whose other calculations supply the inputs that aren't derived here.

S9, an ordered state, as relaxed in r²SCAN+rVV10 with no U, in fractional coordinates:
Pnma; a 7.219, b 3.192, c 16.511, α 90.0, β 90.0, γ 90.0
Ta 4c 0.415 0.750 0.083
Tl 4c 0.415 0.750 0.414
Ru 4c 0.164 0.250 0.252
O 4c 0.596 0.250 0.044
O 4c 0.232 0.750 0.183
O 4c 0.099 0.750 0.326
O 4c 0.416 0.250 0.291
O 4c 0.763 0.250 0.430
Ta has 7 O at 1.95–2.16 Å; Tl has 9 O at 2.58–2.99 Å; Ru has 6 O at 1.93–2.07 Å.
By those neighbours, the Ta polyhedra share edges with one another and form chains; the Tl polyhedra share edges and faces with one another and form chains; the Ru polyhedra share corners and edges with one another and form sheets. All the bonds between cations and anions together form a three-dimensional network.

A calculation below may use another cell or other axes, or relax the structure again.

## Optical transitions of the defects in polymorph S9 of TaTlRuO₅

Light moves an electron faster than the atoms can follow. So a defect absorbs at its level's distance from a band plus the energy by which its new charge then relaxes, and emits at that distance less the relaxation of its old one. Each of those relaxation energies needs one charge calculated with the atoms where the other charge had left them.

The supercell of 128 atoms, the settings of VASP's r²SCAN+rVV10+U, the formation energy and the crystal's chemical potentials are those of the native point defects. There the perfect cell's energy was −2701.3510 eV, and the band edges gave E_v = 5.675 eV and a gap of 1.04 eV.

In such a cell the atoms screen the old charge q′, and only the electrons screen the new one, q. A unit charge's images cost 0.1763 eV with the electronic permittivity (as DFT gave it for the dielectric response, with principal values of 7.47, 8.67 and 9.31) and 0.0533 eV with the static one, so the relaxed atoms hold a charge p = −q′(1 − 0.0533/0.1763). After Gake, Kumagai, Freysoldt and Oba, the correction is then the old charge's own, less 0.1763(q′ + p)², plus 0.1763(q + p)², less (q + p)C + (q − q′)C′. C is the constant by which the sudden change of potential at the far atoms differs from a point charge's, and C′ is the old charge's such constant, from its table. That point charge is put on the atom with the largest share of the orbital, if that is over a quarter, and otherwise on the defect. A transition's error bar has those two constants' scatter and the two states' change with k. Levels in the gap were taken with common defects first. The list needn't be complete, and some of its defects may be rare.

### The Ta-on-Ru antisite (+1/0)

Among the native defects, the two relaxed states gave these values.

| State | E_defect − E_perfect (eV) | Far atoms' constant (V) | E_corr (eV) | E_f against the pure elements, at E_F = 0 (eV) |
|---|---|---|---|---|
| Ta-on-Ru antisite at +1 | −37.392 | 0.042 | 0.011 | −6.04 |
| Ta-on-Ru antisite at 0 | −31.046 | 0.000 | 0.000 | −5.38 |

At charge +1, with the atoms of charge 0, VASP ended with these iterations and levels, in eV.

```
       N       E                     dE             d eps       ncg     rms          rms(c)
...
DAV:  14    -0.273845543240E+04    0.29376E-02   -0.33189E-01  2616   0.104E+00    0.246E+00
DAV:  15    -0.273847305865E+04   -0.17626E-01   -0.17376E-01  2544   0.687E-01    0.139E+00
DAV:  16    -0.273846295410E+04    0.10105E-01   -0.45175E-02  2640   0.398E-01    0.543E-01
DAV:  17    -0.273846110559E+04    0.18485E-02   -0.27760E-02  2128   0.266E-01    0.219E-01
DAV:  18    -0.273846146044E+04   -0.35484E-03   -0.42229E-03  2176   0.945E-02    0.164E-01
DAV:  19    -0.273846165872E+04   -0.19828E-03   -0.53356E-04  1248   0.421E-02
   1 F= -.27384617E+04 E0= -.27384617E+04  d E =-.995461E-12  mag=    -1.9999

  free  energy   TOTEN  =     -2738.46165872 eV
  energy  without entropy=    -2738.46165872  energy(sigma->0) =    -2738.46165872

 spin component 1
 k-point     1 :       0.2300   -0.2300    0.5000
  band No.  band energies     occupation
    491       5.0575      1.00000
    492       5.0833      1.00000
    493       5.2170      1.00000
    494       5.3689      1.00000
    495       5.3744      1.00000
    496       5.5021      1.00000
    497       6.4161      0.00000
    498       6.4924      0.00000
    499       6.8627      0.00000
    500       6.9107      0.00000
    501       6.9896      0.00000
    502       7.0586      0.00000
 spin component 2
 k-point     1 :       0.2300   -0.2300    0.5000
  band No.  band energies     occupation
    493       5.1147      1.00000
    494       5.1576      1.00000
    495       5.2365      1.00000
    496       5.3729      1.00000
    497       5.3795      1.00000
    498       5.5025      1.00000
    499       6.6830      0.00000
    500       6.8349      0.00000
    501       6.9296      0.00000
    502       7.0157      0.00000
    503       7.0684      0.00000
    504       7.1525      0.00000
```

This single point took 4 min of wall time on 16 CPU cores. Its potentials at the atoms were these, and are compared with those of the old charge's relaxed cell. Its atoms are O 1 to 80, Ru 81 to 95, Ta 96 to 112 and Tl 113 to 128.

```
       1 -72.7324       2 -72.7419       3 -73.4060       4 -73.8234       5 -73.5333
       6 -72.6339       7 -73.0893       8 -73.5704       9 -73.3772      10 -73.5320
      11 -72.9466      12 -72.9610      13 -73.2858      14 -73.0934      15 -73.1364
      16 -73.1882      17 -72.6965      18 -73.0610      19 -73.2861      20 -73.1349
      21 -72.7889      22 -72.7018      23 -73.3963      24 -73.5990      25 -73.3536
      26 -72.6516      27 -73.0866      28 -73.5535      29 -73.3315      30 -73.3510
      31 -72.9593      32 -72.9404      33 -73.2850      34 -73.0776      35 -73.1395
      36 -73.0955      37 -72.6518      38 -73.0674      39 -73.2825      40 -73.1392
      41 -72.7274      42 -72.6834      43 -73.6331      44 -73.5695      45 -73.1961
      46 -72.6825      47 -73.1431      48 -73.5221      49 -73.3396      50 -73.2480
      51 -72.9544      52 -72.9421      53 -73.2967      54 -73.0616      55 -73.1404
      56 -73.1267      57 -72.6470      58 -73.0683      59 -73.2751      60 -73.1401
      61 -72.7607      62 -72.7812      63 -73.7698      64 -73.9190      65 -73.6917
      66 -72.6444      67 -73.1284      68 -73.5247      69 -73.3702      70 -73.7022
      71 -72.9451      72 -72.9575      73 -73.2859      74 -73.0890      75 -73.1357
      76 -73.1601      77 -72.7171      78 -73.0625      79 -73.2947      80 -73.1364
      81 -67.8983      82 -67.8514      83 -67.5595      84 -67.5623      85 -67.8650
      86 -67.8807      87 -67.5730      88 -67.5633      89 -67.8542      90 -67.5748
      91 -67.5673      92 -68.2064      93 -67.8821      94 -67.5674      95 -67.5657
      96 -43.9095      97 -43.9129      98 -43.6987      99 -43.7176     100 -43.8690
     101 -43.8579     102 -43.7211     103 -43.7243     104 -44.0840     105 -43.9364
     106 -43.8767     107 -43.7267     108 -43.7195     109 -43.9843     110 -43.9297
     111 -43.6849     112 -43.7151     113 -88.2848     114 -88.2473     115 -88.1359
     116 -88.1060     117 -88.2335     118 -88.2485     119 -88.1154     120 -88.1164
     121 -88.2416     122 -88.3017     123 -88.1211     124 -88.1063     125 -88.3013
     126 -88.2993     127 -88.1286     128 -88.1077
```

Here p = 0.000, and C = 0.019 V with a scatter of 0.029 V, so the correction is 0.000 − 0.1763 × (0.000)² + 0.1763 × (1.000)² − (1.000)(0.019) − (+1)(0.000) = +0.157 eV. Charge +1 then relaxes by (−2738.4617 + (0.157)) − (−2738.7426 + (0.011)) = 0.43 eV.

At charge 0, with the atoms of charge +1, VASP ended with these iterations and levels, in eV.

```
       N       E                     dE             d eps       ncg     rms          rms(c)
...
DAV:  14    -0.273211825905E+04    0.97803E-02   -0.34273E-01  2616   0.107E+00    0.229E+00
DAV:  15    -0.273213741111E+04   -0.19152E-01   -0.19020E-01  2456   0.717E-01    0.119E+00
DAV:  16    -0.273212684733E+04    0.10564E-01   -0.41683E-02  2640   0.378E-01    0.559E-01
DAV:  17    -0.273212435099E+04    0.24963E-02   -0.32190E-02  2176   0.285E-01    0.187E-01
DAV:  18    -0.273212478040E+04   -0.42941E-03   -0.42859E-03  2104   0.944E-02    0.154E-01
DAV:  19    -0.273212499400E+04   -0.21360E-03   -0.60953E-04  1280   0.436E-02
   1 F= -.27321250E+04 E0= -.27321250E+04  d E =-.419214E-13  mag=    -0.9999

  free  energy   TOTEN  =     -2732.12499400 eV
  energy  without entropy=    -2732.12499400  energy(sigma->0) =    -2732.12499400

 spin component 1
 k-point     1 :       0.2300   -0.2300    0.5000
  band No.  band energies     occupation
    492       5.2165      1.00000
    493       5.2603      1.00000
    494       5.3040      1.00000
    495       5.4603      1.00000
    496       5.5435      1.00000
    497       6.3609      1.00000
    498       6.8961      0.00000
    499       6.9199      0.00000
    500       6.9620      0.00000
    501       6.9659      0.00000
    502       7.0806      0.00000
    503       7.1286      0.00000
 spin component 2
 k-point     1 :       0.2300   -0.2300    0.5000
  band No.  band energies     occupation
    493       5.2148      1.00000
    494       5.2284      1.00000
    495       5.2957      1.00000
    496       5.3429      1.00000
    497       5.7807      1.00000
    498       6.0576      1.00000
    499       6.8990      0.00000
    500       6.9207      0.00000
    501       6.9646      0.00000
    502       6.9677      0.00000
    503       7.1368      0.00000
    504       7.1428      0.00000
```

This single point took 4 min of wall time on 16 CPU cores. Its potentials at the atoms were these, and are compared with those of the old charge's relaxed cell. Its atoms are O 1 to 80, Ru 81 to 95, Ta 96 to 112 and Tl 113 to 128.

```
       1 -72.7409       2 -72.7094       3 -73.2726       4 -73.0891       5 -73.2240
       6 -72.7948       7 -73.0049       8 -73.2594       9 -73.0154      10 -73.2147
      11 -73.1498      12 -73.1589      13 -73.5381      14 -73.3383      15 -73.3892
      16 -73.0621      17 -72.8483      18 -73.3211      19 -73.5332      20 -73.3951
      21 -72.7772      22 -72.7569      23 -73.1633      24 -73.3957      25 -73.0873
      26 -72.7700      27 -73.0561      28 -73.2682      29 -73.0391      30 -73.0872
      31 -73.1387      32 -73.1411      33 -73.5304      34 -73.3332      35 -73.3916
      36 -73.0734      37 -72.7941      38 -73.3197      39 -73.5369      40 -73.3946
      41 -72.7378      42 -72.7033      43 -72.8079      44 -73.4482      45 -72.9202
      46 -72.7902      47 -73.0678      48 -73.2921      49 -73.0469      50 -72.9926
      51 -73.1459      52 -73.1392      53 -73.5368      54 -73.3123      55 -73.3903
      56 -73.0424      57 -72.7760      58 -73.3172      59 -73.5204      60 -73.3971
      61 -72.7998      62 -72.6919      63 -72.9663      64 -73.2083      65 -72.7374
      66 -72.8110      67 -72.9938      68 -73.2856      69 -73.0333      70 -72.7473
      71 -73.1553      72 -73.1558      73 -73.5296      74 -73.3342      75 -73.3866
      76 -72.9876      77 -72.8316      78 -73.3178      79 -73.5379      80 -73.3935
      81 -67.4993      82 -67.5769      83 -67.7918      84 -67.7997      85 -67.6422
      86 -67.3423      87 -67.8001      88 -67.7941      89 -67.5876      90 -67.8008
      91 -67.8017      92 -66.0898      93 -67.3444      94 -67.7870      95 -67.7974
      96 -43.8883      97 -43.7250      98 -43.9101      99 -43.9015     100 -43.8140
     101 -43.8083     102 -43.9036     103 -43.9077     104 -43.7689     105 -43.7436
     106 -43.8508     107 -43.8913     108 -43.9032     109 -43.8306     110 -43.7888
     111 -43.8798     112 -43.9119     113 -88.1454     114 -88.2691     115 -88.3103
     116 -88.2951     117 -88.2134     118 -88.2348     119 -88.3144     120 -88.3014
     121 -88.2551     122 -88.1658     123 -88.3100     124 -88.2939     125 -88.1957
     126 -88.2067     127 -88.3048     128 -88.2826
```

Here p = −0.697, and C = −0.019 V with a scatter of 0.033 V, so the correction is 0.011 − 0.1763 × (0.303)² + 0.1763 × (−0.697)² − (−0.697)(−0.019) − (−1)(0.042) = +0.109 eV. Charge 0 then relaxes by (−2732.1250 + (0.109)) − (−2732.3974 + (0.000)) = 0.38 eV.

The level is the difference of the two formation energies, −5.38 − (−6.04) = 0.66 eV above the valence band. Between the two relaxed structures the atoms move by ΔQ = √(Σ m Δr²) = 1.40 amu^½ Å, and the furthest by 0.09 Å. ΔQ counts only the supercell's atoms, so the frequency takes the relaxation energies E′ before any correction, 0.281 eV at charge +1 and 0.272 eV at 0. Taking that one coordinate as harmonic, ħω = ħ√(2E′)/ΔQ is then 34.5 and 34.0 meV. The Huang–Rhys factors, the corrected energies over those, are 12.4 and 11.2. An emission band's width is √(8 ln 2) S_g ħω_g √(coth(ħω_e/2kT)/S_e), where g is the state that it ends in and e the one that it starts from.

| The carrier comes from or goes to the | Zero-phonon line (eV) | Absorption (eV) | Emission (eV) | Width at 300 K (eV) |
|---|---|---|---|---|
| conduction band | 1.04 − 0.66 = 0.38 | 0.38 + 0.43 = 0.81 ± 0.06 | 0.38 − 0.38 = 0.00 ± 0.07 (so no light) |  |
| valence band | 0.66 | 0.66 + 0.38 = 1.04 ± 0.07 | 0.66 − 0.43 = 0.23 ± 0.06 | 0.40 |

### The Ta-on-Ru antisite (0/−1)

Among the native defects, the two relaxed states gave these values.

| State | E_defect − E_perfect (eV) | Far atoms' constant (V) | E_corr (eV) | E_f against the pure elements, at E_F = 0 (eV) |
|---|---|---|---|---|
| Ta-on-Ru antisite at 0 | −31.046 | 0.000 | 0.000 | −5.38 |
| Ta-on-Ru antisite at −1 | −24.554 | 0.019 | 0.072 | −4.49 |

At charge 0, with the atoms of charge −1, VASP ended with these iterations and levels, in eV.

```
       N       E                     dE             d eps       ncg     rms          rms(c)
...
DAV:  14    -0.273210138596E+04    0.19137E-01   -0.45050E-01  2616   0.122E+00    0.226E+00
DAV:  15    -0.273211601654E+04   -0.14631E-01   -0.18966E-01  2464   0.725E-01    0.104E+00
DAV:  16    -0.273210993071E+04    0.60858E-02   -0.33100E-02  2472   0.330E-01    0.508E-01
DAV:  17    -0.273210784052E+04    0.20902E-02   -0.28650E-02  2144   0.270E-01    0.202E-01
DAV:  18    -0.273210832662E+04   -0.48610E-03   -0.35861E-03  1984   0.866E-02    0.158E-01
DAV:  19    -0.273210847917E+04   -0.15255E-03   -0.41613E-04  1160   0.363E-02
   1 F= -.27321085E+04 E0= -.27321085E+04  d E =-.152642E-12  mag=    -0.9999

  free  energy   TOTEN  =     -2732.10847917 eV
  energy  without entropy=    -2732.10847917  energy(sigma->0) =    -2732.10847917

 spin component 1
 k-point     1 :       0.2300   -0.2300    0.5000
  band No.  band energies     occupation
    492       5.1316      1.00000
    493       5.2889      1.00000
    494       5.3137      1.00000
    495       5.3450      1.00000
    496       5.4582      1.00000
    497       5.8348      1.00000
    498       6.5285      0.00000
    499       6.6233      0.00000
    500       6.9218      0.00000
    501       7.0052      0.00000
    502       7.0696      0.00000
    503       7.1170      0.00000
 spin component 2
 k-point     1 :       0.2300   -0.2300    0.5000
  band No.  band energies     occupation
    493       5.1689      1.00000
    494       5.3344      1.00000
    495       5.3365      1.00000
    496       5.3822      1.00000
    497       5.4521      1.00000
    498       5.5659      1.00000
    499       6.8745      0.00000
    500       6.8848      0.00000
    501       7.0584      0.00000
    502       7.1072      0.00000
    503       7.1262      0.00000
    504       7.1380      0.00000
```

This single point took 7 min of wall time on 16 CPU cores. Its potentials at the atoms were these, and are compared with those of the old charge's relaxed cell. Its atoms are O 1 to 80, Ru 81 to 95, Ta 96 to 112 and Tl 113 to 128.

```
       1 -72.7442       2 -72.7473       3 -73.6897       4 -73.4264       5 -73.5075
       6 -72.6685       7 -73.0742       8 -73.4886       9 -73.2975      10 -73.5058
      11 -72.9951      12 -72.9906      13 -73.3406      14 -73.1366      15 -73.1828
      16 -73.1385      17 -72.7225      18 -73.1107      19 -73.3275      20 -73.1824
      21 -72.7639      22 -72.7988      23 -73.5633      24 -73.7816      25 -73.4473
      26 -72.6410      27 -73.1250      28 -73.4901      29 -73.3220      30 -73.4507
      31 -72.9810      32 -72.9697      33 -73.3279      34 -73.1252      35 -73.1865
      36 -73.1472      37 -72.6576      38 -73.1081      39 -73.3320      40 -73.1849
      41 -72.7196      42 -72.6900      43 -73.1776      44 -73.8328      45 -73.1756
      46 -72.6690      47 -73.1392      48 -73.5184      49 -73.3162      50 -73.2179
      51 -72.9781      52 -72.9659      53 -73.3333      54 -73.0997      55 -73.1847
      56 -73.0705      57 -72.6416      58 -73.1036      59 -73.3160      60 -73.1888
      61 -72.7882      62 -72.7205      63 -73.3510      64 -73.5700      65 -73.0085
      66 -72.6924      67 -73.0599      68 -73.5164      69 -73.2966      70 -73.0329
      71 -72.9959      72 -72.9871      73 -73.3228      74 -73.1285      75 -73.1808
      76 -73.0514      77 -72.7055      78 -73.1014      79 -73.3331      80 -73.1832
      81 -67.8119      82 -67.8076      83 -67.6079      84 -67.6129      85 -68.0744
      86 -67.6774      87 -67.6211      88 -67.6108      89 -67.8111      90 -67.6207
      91 -67.6130      92 -66.4992      93 -67.6811      94 -67.6094      95 -67.6133
      96 -43.9570      97 -43.8143      98 -43.7639      99 -43.7573     100 -43.9066
     101 -43.9024     102 -43.7583     103 -43.7527     104 -44.0072     105 -43.8361
     106 -43.9307     107 -43.7401     108 -43.7552     109 -43.8921     110 -43.8592
     111 -43.7214     112 -43.7543     113 -88.1867     114 -88.2910     115 -88.1892
     116 -88.1816     117 -88.2823     118 -88.2909     119 -88.1947     120 -88.1875
     121 -88.2980     122 -88.1970     123 -88.1700     124 -88.1851     125 -88.2187
     126 -88.2106     127 -88.1838     128 -88.1734
```

Here p = 0.697, and C = 0.020 V with a scatter of 0.033 V, so the correction is 0.072 − 0.1763 × (−0.303)² + 0.1763 × (0.697)² − (0.697)(0.020) − (+1)(0.019) = +0.109 eV. Charge 0 then relaxes by (−2732.1085 + (0.109)) − (−2732.3974 + (0.000)) = 0.40 eV.

At charge −1, with the atoms of charge 0, VASP ended with these iterations and levels, in eV.

```
       N       E                     dE             d eps       ncg     rms          rms(c)
...
DAV:  14    -0.272561448821E+04    0.31427E-02   -0.23813E-01  2576   0.893E-01    0.215E+00
DAV:  15    -0.272563314343E+04   -0.18655E-01   -0.18953E-01  2520   0.721E-01    0.119E+00
DAV:  16    -0.272562394430E+04    0.91991E-02   -0.43315E-02  2600   0.379E-01    0.541E-01
DAV:  17    -0.272562183399E+04    0.21103E-02   -0.30063E-02  2160   0.275E-01    0.182E-01
DAV:  18    -0.272562226889E+04   -0.43490E-03   -0.42511E-03  2104   0.944E-02    0.142E-01
DAV:  19    -0.272562248362E+04   -0.21473E-03   -0.41295E-04  1128   0.360E-02
   1 F= -.27256225E+04 E0= -.27256225E+04  d E =-.215408E-15  mag=     0.0000

  free  energy   TOTEN  =     -2725.62248362 eV
  energy  without entropy=    -2725.62248362  energy(sigma->0) =    -2725.62248362

 spin component 1
 k-point     1 :       0.2300   -0.2300    0.5000
  band No.  band energies     occupation
    493       5.3059      1.00000
    494       5.3701      1.00000
    495       5.5408      1.00000
    496       5.6158      1.00000
    497       6.0266      1.00000
    498       6.5254      1.00000
    499       6.8498      0.00000
    500       6.8746      0.00000
    501       6.9151      0.00000
    502       6.9210      0.00000
    503       7.0909      0.00000
    504       7.1059      0.00000
 spin component 2
 k-point     1 :       0.2300   -0.2300    0.5000
  band No.  band energies     occupation
    493       5.2449      1.00000
    494       5.2695      1.00000
    495       5.5011      1.00000
    496       5.6661      1.00000
    497       5.8993      1.00000
    498       6.2312      1.00000
    499       6.8534      0.00000
    500       6.8751      0.00000
    501       6.9167      0.00000
    502       6.9228      0.00000
    503       7.1013      0.00000
    504       7.1044      0.00000
```

This single point took 7 min of wall time on 16 CPU cores. Its potentials at the atoms were these, and are compared with those of the old charge's relaxed cell. Its atoms are O 1 to 80, Ru 81 to 95, Ta 96 to 112 and Tl 113 to 128.

```
       1 -72.7526       2 -72.7120       3 -72.8933       4 -73.2364       5 -73.2145
       6 -72.7794       7 -72.9845       8 -73.2721       9 -73.0254      10 -73.2121
      11 -73.1704      12 -73.1900      13 -73.5687      14 -73.3788      15 -73.4322
      16 -73.0269      17 -72.8496      18 -73.3544      19 -73.5696      20 -73.4329
      21 -72.8064      22 -72.7042      23 -72.7925      24 -73.0683      25 -72.4795
      26 -72.7933      27 -72.9912      28 -73.2724      29 -72.9807      30 -72.4911
      31 -73.1798      32 -73.1691      33 -73.5605      34 -73.3643      35 -73.4318
      36 -72.9846      37 -72.7982      38 -73.3573      39 -73.5699      40 -73.4307
      41 -72.7388      42 -72.6945      43 -72.9432      44 -73.1444      45 -72.9211
      46 -72.8326      47 -73.0616      48 -73.2422      49 -72.9988      50 -72.9775
      51 -73.1823      52 -73.1684      53 -73.5751      54 -73.3488      55 -73.4377
      56 -72.9954      57 -72.7905      58 -73.3607      59 -73.5603      60 -73.4382
      61 -72.7799      62 -72.7696      63 -73.2240      64 -73.4533      65 -72.7233
      66 -72.7996      67 -73.0248      68 -73.2368      69 -73.0273      70 -72.7543
      71 -73.1756      72 -73.1850      73 -73.5666      74 -73.3786      75 -73.4314
      76 -73.0362      77 -72.8665      78 -73.3547      79 -73.5809      80 -73.4314
      81 -67.4424      82 -67.5499      83 -67.8229      84 -67.8395      85 -65.9785
      86 -67.1669      87 -67.8128      88 -67.8310      89 -67.5612      90 -67.8378
      91 -67.8447      92 -66.2656      93 -67.1760      94 -67.8209      95 -67.8323
      96 -43.7982      97 -43.7608      98 -43.9212      99 -43.9429     100 -43.7286
     101 -43.7148     102 -43.9346     103 -43.9508     104 -43.7010     105 -43.7845
     106 -43.7743     107 -43.9448     108 -43.9429     109 -43.8704     110 -43.8230
     111 -43.9081     112 -43.9422     113 -88.1631     114 -88.1954     115 -88.3666
     116 -88.3595     117 -88.1426     118 -88.1617     119 -88.3739     120 -88.3584
     121 -88.1830     122 -88.1810     123 -88.3631     124 -88.3618     125 -88.2241
     126 -88.2305     127 -88.3826     128 -88.3435
```

Here p = 0.000, and C = −0.025 V with a scatter of 0.034 V, so the correction is 0.000 − 0.1763 × (0.000)² + 0.1763 × (−1.000)² − (−1.000)(−0.025) − (−1)(0.000) = +0.151 eV. Charge −1 then relaxes by (−2725.6225 + (0.151)) − (−2725.9046 + (0.072)) = 0.36 eV.

The level is the difference of the two formation energies, −4.49 − (−5.38) = 0.89 eV above the valence band. Between the two relaxed structures the atoms move by ΔQ = √(Σ m Δr²) = 1.32 amu^½ Å, and the furthest by 0.09 Å. ΔQ counts only the supercell's atoms, so the frequency takes the relaxation energies E′ before any correction, 0.289 eV at charge 0 and 0.282 eV at −1. Taking that one coordinate as harmonic, ħω = ħ√(2E′)/ΔQ is then 37.2 and 36.7 meV. The Huang–Rhys factors, the corrected energies over those, are 10.7 and 9.8. An emission band's width is √(8 ln 2) S_g ħω_g √(coth(ħω_e/2kT)/S_e), where g is the state that it ends in and e the one that it starts from.

| The carrier comes from or goes to the | Zero-phonon line (eV) | Absorption (eV) | Emission (eV) | Width at 300 K (eV) |
|---|---|---|---|---|
| conduction band | 1.04 − 0.89 = 0.15 | 0.15 + 0.40 = 0.55 ± 0.05 | 0.15 − 0.36 = −0.21 ± 0.05 (so no light) |  |
| valence band | 0.89 | 0.89 + 0.36 = 1.25 ± 0.05 | 0.89 − 0.40 = 0.49 ± 0.05 | 0.38 |

### The Ru-on-Ta antisite (0/−1)

Among the native defects, the two relaxed states gave these values.

| State | E_defect − E_perfect (eV) | Far atoms' constant (V) | E_corr (eV) | E_f against the pure elements, at E_F = 0 (eV) |
|---|---|---|---|---|
| Ru-on-Ta antisite at 0 | 33.315 | 0.000 | 0.000 | 7.65 |
| Ru-on-Ta antisite at −1 | 38.988 | −0.047 | 0.006 | 7.66 |

At charge 0, with the atoms of charge −1, VASP ended with these iterations and levels, in eV.

```
       N       E                     dE             d eps       ncg     rms          rms(c)
...
DAV:  18    -0.266781472751E+04   -0.10115E-02   -0.17454E-02  2096   0.214E-01    0.282E-01
DAV:  19    -0.266781564105E+04   -0.91354E-03   -0.24586E-03  1928   0.952E-02    0.232E-01
DAV:  20    -0.266781675551E+04   -0.11145E-02   -0.28472E-03  1936   0.960E-02    0.174E-01
DAV:  21    -0.266781826815E+04   -0.15126E-02   -0.46074E-03  2056   0.115E-01    0.132E-01
DAV:  22    -0.266781855225E+04   -0.28410E-03   -0.78637E-04  1456   0.493E-02    0.103E-01
DAV:  23    -0.266781873442E+04   -0.18217E-03   -0.78847E-04  1480   0.460E-02
   1 F= -.26678187E+04 E0= -.26678187E+04  d E =-.109120E-29  mag=     1.0000

  free  energy   TOTEN  =     -2667.81873442 eV
  energy  without entropy=    -2667.81873442  energy(sigma->0) =    -2667.81873442

 spin component 1
 k-point     1 :       0.2300   -0.2300    0.5000
  band No.  band energies     occupation
    490       5.2760      1.00000
    491       5.2872      1.00000
    492       5.3684      1.00000
    493       5.3773      1.00000
    494       5.3923      1.00000
    495       5.4973      1.00000
    496       5.9851      0.00000
    497       6.9116      0.00000
    498       6.9477      0.00000
    499       7.0184      0.00000
    500       7.0438      0.00000
    501       7.1248      0.00000
 spin component 2
 k-point     1 :       0.2300   -0.2300    0.5000
  band No.  band energies     occupation
    489       5.2784      1.00000
    490       5.2871      1.00000
    491       5.3659      1.00000
    492       5.3825      1.00000
    493       5.3911      1.00000
    494       5.5017      1.00000
    495       5.8242      0.00000
    496       6.4895      0.00000
    497       6.9548      0.00000
    498       7.0107      0.00000
    499       7.0486      0.00000
    500       7.0619      0.00000
```

This single point took 8 min of wall time on 16 CPU cores. Its potentials at the atoms were these, and are compared with those of the old charge's relaxed cell. Its atoms are O 1 to 80, Ru 81 to 97, Ta 98 to 112 and Tl 113 to 128.

```
       1 -72.5300       2 -72.6121       3 -73.1641       4 -73.4240       5 -73.3214
       6 -72.5690       7 -72.9839       8 -73.8524       9 -73.1618      10 -73.2867
      11 -72.9333      12 -73.0957      13 -73.2767      14 -73.0707      15 -73.1563
      16 -73.2246      17 -72.6559      18 -73.0664      19 -73.3743      20 -73.1496
      21 -73.3088      22 -72.6076      23 -73.2850      24 -73.4134      25 -73.2296
      26 -72.5760      27 -72.9764      28 -73.3816      29 -73.1363      30 -73.2909
      31 -72.9245      32 -73.0680      33 -73.2776      34 -73.1116      35 -73.1697
      36 -72.9214      37 -72.7084      38 -73.0696      39 -73.2526      40 -73.1388
      41 -73.3151      42 -72.6083      43 -73.7066      44 -73.3855      45 -73.2300
      46 -72.5704      47 -72.9781      48 -73.3247      49 -73.1966      50 -73.2975
      51 -72.9257      52 -72.9674      53 -73.2815      54 -73.1109      55 -73.1799
      56 -72.9232      57 -73.3693      58 -73.0651      59 -73.2520      60 -73.1308
      61 -72.5288      62 -72.6108      63 -73.2910      64 -73.4182      65 -73.3228
      66 -72.5800      67 -72.9846      68 -73.3833      69 -73.1366      70 -73.2968
      71 -72.9285      72 -73.0708      73 -73.2800      74 -73.0706      75 -73.1721
      76 -73.2323      77 -72.7097      78 -73.0614      79 -73.3730      80 -73.1389
      81 -67.8303      82 -67.6983      83 -67.5956      84 -67.5734      85 -67.7078
      86 -67.7443      87 -67.5891      88 -67.5902      89 -67.7095      90 -67.7567
      91 -67.5835      92 -67.5945      93 -68.6651      94 -67.8496      95 -67.6970
      96 -67.5899      97 -67.5886      98 -43.7479      99 -43.7490     100 -43.6926
     101 -43.7281     102 -43.7935     103 -43.7429     104 -43.6900     105 -43.8616
     106 -43.7444     107 -43.6904     108 -43.8629     109 -43.7987     110 -43.7458
     111 -43.6933     112 -43.7264     113 -88.1617     114 -88.2985     115 -88.2226
     116 -88.1097     117 -88.1463     118 -88.2961     119 -88.1898     120 -88.1074
     121 -88.1428     122 -88.2205     123 -88.1914     124 -88.1088     125 -88.1449
     126 -88.3007     127 -88.2256     128 -88.1106
```

Here p = 0.697, and C = 0.031 V with a scatter of 0.040 V, so the correction is 0.006 − 0.1763 × (−0.303)² + 0.1763 × (0.697)² − (0.697)(0.031) − (+1)(−0.047) = +0.101 eV. Charge 0 then relaxes by (−2667.8187 + (0.101)) − (−2668.0357 + (0.000)) = 0.32 eV.

At charge −1, with the atoms of charge 0, VASP ended with these iterations and levels, in eV.

```
       N       E                     dE             d eps       ncg     rms          rms(c)
...
DAV:  14    -0.266212449349E+04    0.19372E-01   -0.39188E-01  2640   0.112E+00    0.234E+00
DAV:  15    -0.266215035809E+04   -0.25865E-01   -0.21210E-01  2480   0.733E-01    0.136E+00
DAV:  16    -0.266213640482E+04    0.13953E-01   -0.53209E-02  2640   0.420E-01    0.603E-01
DAV:  17    -0.266213355988E+04    0.28449E-02   -0.39440E-02  2232   0.305E-01    0.201E-01
DAV:  18    -0.266213404939E+04   -0.48952E-03   -0.48837E-03  2264   0.992E-02    0.151E-01
DAV:  19    -0.266213423897E+04   -0.18957E-03   -0.43163E-04  1168   0.378E-02
   1 F= -.26621342E+04 E0= -.26621342E+04  d E =-.144553E-11  mag=     0.0000

  free  energy   TOTEN  =     -2662.13423897 eV
  energy  without entropy=    -2662.13423897  energy(sigma->0) =    -2662.13423897

 spin component 1
 k-point     1 :       0.2300   -0.2300    0.5000
  band No.  band energies     occupation
    490       5.3111      1.00000
    491       5.3664      1.00000
    492       5.3794      1.00000
    493       5.5139      1.00000
    494       5.7068      1.00000
    495       5.7424      1.00000
    496       6.9314      0.00000
    497       6.9569      0.00000
    498       7.0057      0.00000
    499       7.0097      0.00000
    500       7.1360      0.00000
    501       7.1595      0.00000
 spin component 2
 k-point     1 :       0.2300   -0.2300    0.5000
  band No.  band energies     occupation
    490       5.3126      1.00000
    491       5.3645      1.00000
    492       5.3791      1.00000
    493       5.5146      1.00000
    494       5.7042      1.00000
    495       5.7481      1.00000
    496       6.9322      0.00000
    497       6.9539      0.00000
    498       7.0042      0.00000
    499       7.0068      0.00000
    500       7.1367      0.00000
    501       7.1545      0.00000
```

This single point took 8 min of wall time on 16 CPU cores. Its potentials at the atoms were these, and are compared with those of the old charge's relaxed cell. Its atoms are O 1 to 80, Ru 81 to 97, Ta 98 to 112 and Tl 113 to 128.

```
       1 -72.4533       2 -72.7601       3 -73.0911       4 -73.2945       5 -73.1179
       6 -72.7900       7 -73.0623       8 -73.0890       9 -73.1168      10 -73.1032
      11 -73.1668      12 -72.9647      13 -73.4957      14 -73.2441      15 -73.3449
      16 -72.3037      17 -72.7059      18 -73.2816      19 -73.4475      20 -73.3534
      21 -72.4397      22 -72.7590      23 -73.0991      24 -73.2957      25 -73.1678
      26 -72.7925      27 -73.0684      28 -73.2158      29 -73.0143      30 -73.1085
      31 -73.1576      32 -73.0443      33 -73.4948      34 -73.2492      35 -73.3465
      36 -72.7905      37 -72.5983      38 -73.2838      39 -73.4352      40 -73.3490
      41 -72.4432      42 -72.7555      43 -72.9922      44 -73.3579      45 -73.1646
      46 -72.7891      47 -73.0628      48 -73.2821      49 -73.0360      50 -73.1195
      51 -73.1581      52 -73.0471      53 -73.4944      54 -73.2498      55 -73.3384
      56 -72.7911      57 -72.6567      58 -73.2744      59 -73.4364      60 -73.3501
      61 -72.4556      62 -72.7603      63 -73.1014      64 -73.2868      65 -73.1166
      66 -72.7972      67 -73.0664      68 -73.2143      69 -73.0051      70 -73.1161
      71 -73.1611      72 -73.0433      73 -73.4934      74 -73.2422      75 -73.3470
      76 -72.3139      77 -72.6027      78 -73.2719      79 -73.4455      80 -73.3512
      81 -67.5185      82 -67.5829      83 -67.7598      84 -67.7630      85 -67.5811
      86 -67.4764      87 -67.7517      88 -67.7612      89 -67.5813      90 -67.4758
      91 -67.7492      92 -67.7483      93 -66.9173      94 -67.5176      95 -67.5846
      96 -67.7524      97 -67.7603      98 -43.6698      99 -43.8349     100 -43.9267
     101 -43.7969     102 -43.4136     103 -43.8176     104 -43.9226     105 -43.6981
     106 -43.8271     107 -43.9221     108 -43.6998     109 -43.4142     110 -43.8166
     111 -43.9247     112 -43.7946     113 -88.2628     114 -88.0793     115 -88.1932
     116 -88.3532     117 -88.2606     118 -88.1209     119 -88.2548     120 -88.3536
     121 -88.2859     122 -88.0167     123 -88.2570     124 -88.3551     125 -88.2596
     126 -88.1283     127 -88.1981     128 -88.3545
```

Here p = 0.000, and C = −0.028 V with a scatter of 0.042 V, so the correction is 0.000 − 0.1763 × (0.000)² + 0.1763 × (−1.000)² − (−1.000)(−0.028) − (−1)(0.000) = +0.148 eV. Charge −1 then relaxes by (−2662.1342 + (0.148)) − (−2662.3627 + (0.006)) = 0.37 eV.

The level is the difference of the two formation energies, 7.66 − (7.65) = 0.00 eV above the valence band. Between the two relaxed structures the atoms move by ΔQ = √(Σ m Δr²) = 1.41 amu^½ Å, and the furthest by 0.08 Å. ΔQ counts only the supercell's atoms, so the frequency takes the relaxation energies E′ before any correction, 0.217 eV at charge 0 and 0.228 eV at −1. Taking that one coordinate as harmonic, ħω = ħ√(2E′)/ΔQ is then 30.2 and 31.0 meV. The Huang–Rhys factors, the corrected energies over those, are 10.5 and 12.0. An emission band's width is √(8 ln 2) S_g ħω_g √(coth(ħω_e/2kT)/S_e), where g is the state that it ends in and e the one that it starts from.

| The carrier comes from or goes to the | Zero-phonon line (eV) | Absorption (eV) | Emission (eV) | Width at 300 K (eV) |
|---|---|---|---|---|
| conduction band | 1.04 − 0.00 = 1.04 | 1.04 + 0.32 = 1.35 ± 0.06 | 1.04 − 0.37 = 0.66 ± 0.05 | 0.37 |
| valence band | 0.00 | 0.00 + 0.37 = 0.38 ± 0.05 | 0.00 − 0.32 = −0.31 ± 0.06 (so no light) |  |

### The Tl-on-Ru antisite (−2/−3)

Among the native defects, the two relaxed states gave these values.

| State | E_defect − E_perfect (eV) | Far atoms' constant (V) | E_corr (eV) | E_f against the pure elements, at E_F = 0 (eV) |
|---|---|---|---|---|
| Tl-on-Ru antisite at −2 | −15.332 | −0.128 | −0.042 | 3.34 |
| Tl-on-Ru antisite at −3 | −8.812 | −0.209 | −0.146 | 4.08 |

At charge −2, with the atoms of charge −3, VASP ended with these iterations and levels, in eV.

```
       N       E                     dE             d eps       ncg     rms          rms(c)
...
DAV:  14    -0.271642270899E+04    0.12835E-01   -0.30828E-01  2632   0.101E+00    0.219E+00
DAV:  15    -0.271644264405E+04   -0.19935E-01   -0.19029E-01  2568   0.723E-01    0.114E+00
DAV:  16    -0.271643368355E+04    0.89605E-02   -0.41263E-02  2616   0.375E-01    0.564E-01
DAV:  17    -0.271643078289E+04    0.29007E-02   -0.35116E-02  2152   0.297E-01    0.178E-01
DAV:  18    -0.271643127593E+04   -0.49304E-03   -0.51017E-03  2240   0.104E-01    0.154E-01
DAV:  19    -0.271643147091E+04   -0.19498E-03   -0.44405E-04  1168   0.394E-02
   1 F= -.27164315E+04 E0= -.27164315E+04  d E =-.303258E-47  mag=    -1.0000

  free  energy   TOTEN  =     -2716.43147091 eV
  energy  without entropy=    -2716.43147091  energy(sigma->0) =    -2716.43147091

 spin component 1
 k-point     1 :       0.2300   -0.2300    0.5000
  band No.  band energies     occupation
    494       5.3346      1.00000
    495       5.3462      1.00000
    496       5.3925      1.00000
    497       5.4238      1.00000
    498       5.5002      1.00000
    499       5.9185      1.00000
    500       6.6219      0.00000
    501       6.7368      0.00000
    502       7.0525      0.00000
    503       7.0878      0.00000
    504       7.1816      0.00000
    505       7.2271      0.00000
 spin component 2
 k-point     1 :       0.2300   -0.2300    0.5000
  band No.  band energies     occupation
    495       5.3680      1.00000
    496       5.4471      1.00000
    497       5.4955      1.00000
    498       5.5585      1.00000
    499       5.5761      1.00000
    500       5.6928      1.00000
    501       6.8156      0.00000
    502       7.0117      0.00000
    503       7.0508      0.00000
    504       7.0749      0.00000
    505       7.1658      0.00000
    506       7.2198      0.00000
```

This single point took 4 min of wall time on 16 CPU cores. Its potentials at the atoms were these, and are compared with those of the old charge's relaxed cell. Its atoms are O 1 to 80, Ru 81 to 95, Ta 96 to 111 and Tl 112 to 128.

```
       1 -72.5828       2 -72.6305       3 -72.8242       4 -73.2908       5 -72.9970
       6 -72.6641       7 -72.9173       8 -73.2184       9 -72.9888      10 -72.9925
      11 -73.0360      12 -72.9835      13 -73.6419      14 -73.2106      15 -73.1619
      16 -72.9669      17 -72.6814      18 -73.2947      19 -73.3729      20 -73.1186
      21 -72.6802      22 -72.6189      23 -73.1258      24 -73.2888      25 -73.0938
      26 -72.6282      27 -72.9514      28 -73.2238      29 -73.0002      30 -73.1048
      31 -72.9898      32 -73.0139      33 -73.4374      34 -73.2654      35 -73.2407
      36 -72.8470      37 -72.6973      38 -73.2478      39 -73.5057      40 -73.2415
      41 -72.6265      42 -72.5804      43 -73.1363      44 -73.0528      45 -72.6166
      46 -72.6787      47 -72.8851      48 -73.2339      49 -73.0058      50 -72.7220
      51 -73.0101      52 -73.0580      53 -73.4439      54 -73.4877      55 -73.1000
      56 -72.9344      57 -72.7015      58 -73.0843      59 -73.4409      60 -73.1571
      61 -72.6868      62 -72.5766      63 -72.8293      64 -73.0449      65 -73.1026
      66 -72.7355      67 -72.9562      68 -73.2170      69 -72.9938      70 -73.1034
      71 -73.0163      72 -73.0615      73 -73.6511      74 -73.4624      75 -73.5709
      76 -72.8397      77 -72.6665      78 -73.1251      79 -73.3373      80 -73.5608
      81 -67.4536      82 -67.3596      83 -67.6179      84 -67.6699      85 -67.5450
      86 -67.5468      87 -67.6751      88 -67.7174      89 -67.3973      90 -67.5933
      91 -66.3474      92 -67.5503      93 -67.5395      94 -67.9818      95 -67.7173
      96 -43.7363      97 -43.6917      98 -43.7920      99 -43.7689     100 -43.6398
     101 -43.6981     102 -43.7434     103 -43.7586     104 -43.6432     105 -43.6324
     106 -43.7452     107 -43.7960     108 -43.7262     109 -43.6179     110 -43.8188
     111 -43.8745     112 -88.1869     113 -88.1404     114 -88.2169     115 -88.2453
     116 -88.1971     117 -88.1885     118 -88.2126     119 -88.2021     120 -88.3717
     121 -88.1135     122 -88.1975     123 -88.3164     124 -88.2317     125 -88.1265
     126 -88.1453     127 -88.2331     128 -88.2936
```

Here p = 2.092, and C = 0.027 V with a scatter of 0.028 V, so the correction is −0.146 − 0.1763 × (−0.908)² + 0.1763 × (0.092)² − (0.092)(0.027) − (+1)(−0.209) = −0.084 eV. Charge −2 then relaxes by (−2716.4315 + (−0.084)) − (−2716.6826 + (−0.042)) = 0.21 eV.

At charge −3, with the atoms of charge −2, VASP ended with these iterations and levels, in eV.

```
       N       E                     dE             d eps       ncg     rms          rms(c)
...
DAV:  15    -0.270991281406E+04    0.12696E-01   -0.10746E-01  2640   0.643E-01    0.134E+00
DAV:  16    -0.270992225969E+04   -0.94456E-02   -0.80810E-02  2432   0.655E-01    0.554E-01
DAV:  17    -0.270992209883E+04    0.16086E-03   -0.24263E-02  2264   0.278E-01    0.459E-01
DAV:  18    -0.270992114586E+04    0.95297E-03   -0.11106E-02  2104   0.171E-01    0.303E-01
DAV:  19    -0.270992149708E+04   -0.35123E-03   -0.18793E-03  1888   0.880E-02    0.198E-01
DAV:  20    -0.270992168825E+04   -0.19116E-03   -0.18171E-03  1792   0.691E-02
   1 F= -.27099217E+04 E0= -.27099217E+04  d E =-.202060E-13  mag=    -0.0000

  free  energy   TOTEN  =     -2709.92168825 eV
  energy  without entropy=    -2709.92168825  energy(sigma->0) =    -2709.92168825

 spin component 1
 k-point     1 :       0.2300   -0.2300    0.5000
  band No.  band energies     occupation
    495       5.5070      1.00000
    496       5.5558      1.00000
    497       5.6446      1.00000
    498       5.7553      1.00000
    499       6.1776      1.00000
    500       6.4958      1.00000
    501       6.9111      0.00000
    502       6.9941      0.00000
    503       7.0388      0.00000
    504       7.1404      0.00000
    505       7.2215      0.00000
    506       7.2448      0.00000
 spin component 2
 k-point     1 :       0.2300   -0.2300    0.5000
  band No.  band energies     occupation
    495       5.3886      1.00000
    496       5.4056      1.00000
    497       5.4451      1.00000
    498       5.8282      1.00000
    499       5.9723      1.00000
    500       6.2099      1.00000
    501       6.9187      0.00000
    502       7.0098      0.00000
    503       7.0236      0.00000
    504       7.1583      0.00000
    505       7.2028      0.00000
    506       7.3251      0.00000
```

This single point took 4 min of wall time on 16 CPU cores. Its potentials at the atoms were these, and are compared with those of the old charge's relaxed cell. Its atoms are O 1 to 80, Ru 81 to 95, Ta 96 to 111 and Tl 112 to 128.

```
       1 -72.7201       2 -72.7845       3 -73.0636       4 -73.5179       5 -73.2349
       6 -72.6495       7 -73.1292       8 -73.4395       9 -73.2322      10 -73.2215
      11 -72.9665      12 -72.8853      13 -72.9849      14 -73.0092      15 -72.9070
      16 -73.1582      17 -72.6862      18 -72.9847      19 -73.0784      20 -72.8305
      21 -72.8144      22 -72.7283      23 -73.3704      24 -73.5153      25 -73.3350
      26 -72.6769      27 -73.1389      28 -73.4538      29 -73.2359      30 -73.3335
      31 -72.9698      32 -73.0038      33 -73.2694      34 -73.0579      35 -73.0131
      36 -73.0353      37 -72.6716      38 -72.9986      39 -73.2236      40 -73.0151
      41 -72.7466      42 -72.6939      43 -73.3629      44 -73.2809      45 -72.8542
      46 -72.6586      47 -73.0693      48 -73.4580      49 -73.2409      50 -72.9557
      51 -72.9362      52 -72.9573      53 -73.2734      54 -72.7267      55 -72.8087
      56 -73.1378      57 -72.6966      58 -72.8178      59 -73.2403      60 -72.9025
      61 -72.8043      62 -72.7272      63 -73.0575      64 -73.2808      65 -73.3310
      66 -72.6359      67 -73.1639      68 -73.4357      69 -73.2359      70 -73.3249
      71 -72.9069      72 -72.8773      73 -72.9784      74 -72.7012      75 -72.6928
      76 -73.0256      77 -72.6936      78 -72.7969      79 -73.1244      80 -72.6849
      81 -67.6702      82 -67.5813      83 -67.2962      84 -67.4418      85 -67.7527
      86 -67.7546      87 -67.4928      88 -67.2531      89 -67.6155      90 -67.2737
      91 -66.0632      92 -67.7236      93 -67.7509      94 -65.9083      95 -67.2610
      96 -43.9142      97 -43.8966      98 -43.6285      99 -43.7314     100 -43.8136
     101 -43.8813     102 -43.7044     103 -43.7117     104 -43.8179     105 -43.7898
     106 -43.6956     107 -43.5945     108 -43.9140     109 -43.8021     110 -43.6452
     111 -43.6779     112 -88.3619     113 -88.3075     114 -88.1983     115 -88.1134
     116 -88.3665     117 -88.3751     118 -88.2080     119 -88.1883     120 -88.6395
     121 -88.2843     122 -88.3619     123 -88.2143     124 -88.2249     125 -88.2893
     126 -88.2989     127 -88.0938     128 -88.1803
```

Here p = 1.395, and C = −0.026 V with a scatter of 0.028 V, so the correction is −0.042 − 0.1763 × (−0.605)² + 0.1763 × (−1.605)² − (−1.605)(−0.026) − (−1)(−0.128) = +0.178 eV. Charge −3 then relaxes by (−2709.9217 + (0.178)) − (−2710.1635 + (−0.146)) = 0.57 eV.

The level is the difference of the two formation energies, 4.08 − (3.34) = 0.74 eV above the valence band. Between the two relaxed structures the atoms move by ΔQ = √(Σ m Δr²) = 1.23 amu^½ Å, and the furthest by 0.08 Å. At charge −2 an electron is on a host Ru 8.6 Å away. At charge −3 an electron is on a host Ru 8.6 Å away. Charge −2 is never the lowest, so it is metastable. ΔQ counts only the supercell's atoms, so the frequency takes the relaxation energies E′ before any correction, 0.251 eV at charge −2 and 0.242 eV at −3. Taking that one coordinate as harmonic, ħω = ħ√(2E′)/ΔQ is then 37.3 and 36.6 meV. The Huang–Rhys factors, the corrected energies over those, are 5.6 and 15.5. An emission band's width is √(8 ln 2) S_g ħω_g √(coth(ħω_e/2kT)/S_e), where g is the state that it ends in and e the one that it starts from.

| The carrier comes from or goes to the | Zero-phonon line (eV) | Absorption (eV) | Emission (eV) | Width at 300 K (eV) |
|---|---|---|---|---|
| conduction band | 1.04 − 0.74 = 0.30 | 0.30 + 0.21 = 0.51 ± 0.30 | 0.30 − 0.57 = −0.27 ± 0.21 (so no light) |  |
| valence band | 0.74 | 0.74 + 0.57 = 1.31 ± 0.21 | 0.74 − 0.21 = 0.53 ± 0.30 | 0.16 |

### The Tl-on-Ru antisite (−1/−2)

Among the native defects, the two relaxed states gave these values.

| State | E_defect − E_perfect (eV) | Far atoms' constant (V) | E_corr (eV) | E_f against the pure elements, at E_F = 0 (eV) |
|---|---|---|---|---|
| Tl-on-Ru antisite at −1 | −21.837 | −0.049 | 0.004 | 2.56 |
| Tl-on-Ru antisite at −2 | −15.332 | −0.128 | −0.042 | 3.34 |

At charge −1, with the atoms of charge −2, VASP ended with these iterations and levels, in eV.

```
       N       E                     dE             d eps       ncg     rms          rms(c)
...
DAV:  14    -0.272292526497E+04    0.10124E-01   -0.29048E-01  2632   0.972E-01    0.223E+00
DAV:  15    -0.272294534131E+04   -0.20076E-01   -0.18273E-01  2552   0.704E-01    0.128E+00
DAV:  16    -0.272293535997E+04    0.99813E-02   -0.42473E-02  2640   0.386E-01    0.555E-01
DAV:  17    -0.272293275527E+04    0.26047E-02   -0.33162E-02  2168   0.289E-01    0.187E-01
DAV:  18    -0.272293313064E+04   -0.37537E-03   -0.49791E-03  2272   0.103E-01    0.148E-01
DAV:  19    -0.272293333499E+04   -0.20435E-03   -0.56334E-04  1248   0.439E-02
   1 F= -.27229333E+04 E0= -.27229333E+04  d E =-.276303E-49  mag=    -1.9999

  free  energy   TOTEN  =     -2722.93333499 eV
  energy  without entropy=    -2722.93333499  energy(sigma->0) =    -2722.93333499

 spin component 1
 k-point     1 :       0.2300   -0.2300    0.5000
  band No.  band energies     occupation
    493       5.2716      1.00000
    494       5.3236      1.00000
    495       5.3262      1.00000
    496       5.3392      1.00000
    497       5.4544      1.00000
    498       5.5440      1.00000
    499       6.6099      0.00000
    500       6.7188      0.00000
    501       6.8970      0.00000
    502       6.9982      0.00000
    503       7.0182      0.00000
    504       7.1362      0.00000
 spin component 2
 k-point     1 :       0.2300   -0.2300    0.5000
  band No.  band energies     occupation
    495       5.2869      1.00000
    496       5.3433      1.00000
    497       5.3993      1.00000
    498       5.5357      1.00000
    499       5.6076      1.00000
    500       5.6245      1.00000
    501       6.7799      0.00000
    502       6.8726      0.00000
    503       6.9314      0.00000
    504       6.9561      0.00000
    505       7.1141      0.00000
    506       7.1251      0.00000
```

This single point took 9 min of wall time on 16 CPU cores. Its potentials at the atoms were these, and are compared with those of the old charge's relaxed cell. Its atoms are O 1 to 80, Ru 81 to 95, Ta 96 to 111 and Tl 112 to 128.

```
       1 -72.5536       2 -72.6236       3 -72.7669       4 -73.2531       5 -72.9549
       6 -72.6406       7 -72.8969       8 -73.1734       9 -72.9509      10 -72.9412
      11 -73.0227      12 -73.0400      13 -73.5037      14 -73.2865      15 -73.2749
      16 -72.9393      17 -72.6485      18 -73.2892      19 -73.6734      20 -73.6064
      21 -72.6769      22 -72.5932      23 -73.0920      24 -73.2440      25 -73.0528
      26 -72.6490      27 -72.9161      28 -73.1790      29 -72.9569      30 -73.0511
      31 -73.0613      32 -73.0617      33 -73.5021      34 -73.3585      35 -73.4020
      36 -72.7988      37 -72.6982      38 -73.2807      39 -73.4915      40 -73.4001
      41 -72.6287      42 -72.5723      43 -73.0959      44 -73.0024      45 -72.5636
      46 -72.6802      47 -72.8402      48 -73.1811      49 -72.9620      50 -72.6711
      51 -73.1023      52 -73.0360      53 -73.5417      54 -73.3608      55 -73.5984
      56 -72.8949      57 -72.7487      58 -73.5050      59 -73.4704      60 -73.2723
      61 -72.6590      62 -72.5940      63 -72.7714      64 -73.0072      65 -73.0574
      66 -72.6716      67 -72.9276      68 -73.1671      69 -72.9540      70 -73.0507
      71 -73.0595      72 -73.0323      73 -73.5324      74 -73.3205      75 -73.4010
      76 -72.8081      77 -72.6807      78 -73.4936      79 -73.6913      80 -73.4042
      81 -67.4072      82 -67.3159      83 -67.8102      84 -67.7226      85 -67.4945
      86 -67.4975      87 -67.7846      88 -67.8161      89 -67.3493      90 -67.7954
      91 -68.0235      92 -67.4972      93 -67.4909      94 -67.7988      95 -67.8140
      96 -43.6801      97 -43.6715      98 -43.7720      99 -43.7890     100 -43.5981
     101 -43.6622     102 -43.7680     103 -43.8685     104 -43.6147     105 -43.5758
     106 -43.8468     107 -43.8271     108 -43.6903     109 -43.5815     110 -43.8733
     111 -43.8216     112 -88.1255     113 -88.0723     114 -88.2940     115 -88.2804
     116 -88.1188     117 -88.1265     118 -88.2171     119 -88.2848     120 -88.2878
     121 -88.0446     122 -88.1221     123 -88.2793     124 -88.2341     125 -88.0570
     126 -88.0705     127 -88.2604     128 -88.2536
```

Here p = 1.395, and C = 0.020 V with a scatter of 0.027 V, so the correction is −0.042 − 0.1763 × (−0.605)² + 0.1763 × (0.395)² − (0.395)(0.020) − (+1)(−0.128) = +0.041 eV. Charge −1 then relaxes by (−2722.9333 + (0.041)) − (−2723.1885 + (0.004)) = 0.29 eV.

At charge −2, with the atoms of charge −1, VASP ended with these iterations and levels, in eV.

```
       N       E                     dE             d eps       ncg     rms          rms(c)
...
DAV:  16    -0.271644500719E+04   -0.74293E-02   -0.10724E-01  2400   0.724E-01    0.567E-01
DAV:  17    -0.271644509232E+04   -0.85126E-04   -0.29863E-02  2256   0.307E-01    0.491E-01
DAV:  18    -0.271644362384E+04    0.14685E-02   -0.15173E-02  2184   0.202E-01    0.313E-01
DAV:  19    -0.271644408399E+04   -0.46015E-03   -0.24869E-03  1880   0.885E-02    0.199E-01
DAV:  20    -0.271644438884E+04   -0.30486E-03   -0.26250E-03  1968   0.825E-02    0.116E-01
DAV:  21    -0.271644456659E+04   -0.17775E-03   -0.49470E-04  1184   0.478E-02
   1 F= -.27164446E+04 E0= -.27164446E+04  d E =-.148886E-12  mag=    -1.0000

  free  energy   TOTEN  =     -2716.44456659 eV
  energy  without entropy=    -2716.44456659  energy(sigma->0) =    -2716.44456659

 spin component 1
 k-point     1 :       0.2300   -0.2300    0.5000
  band No.  band energies     occupation
    494       5.3517      1.00000
    495       5.4512      1.00000
    496       5.4577      1.00000
    497       5.5954      1.00000
    498       5.7287      1.00000
    499       6.4453      1.00000
    500       6.9535      0.00000
    501       7.0455      0.00000
    502       7.0709      0.00000
    503       7.1663      0.00000
    504       7.1947      0.00000
    505       7.2346      0.00000
 spin component 2
 k-point     1 :       0.2300   -0.2300    0.5000
  band No.  band energies     occupation
    495       5.3607      1.00000
    496       5.4140      1.00000
    497       5.4256      1.00000
    498       5.5062      1.00000
    499       5.8962      1.00000
    500       6.1805      1.00000
    501       6.9521      0.00000
    502       7.0479      0.00000
    503       7.0665      0.00000
    504       7.1837      0.00000
    505       7.2207      0.00000
    506       7.2510      0.00000
```

This single point took 9 min of wall time on 16 CPU cores. Its potentials at the atoms were these, and are compared with those of the old charge's relaxed cell. Its atoms are O 1 to 80, Ru 81 to 95, Ta 96 to 111 and Tl 112 to 128.

```
       1 -72.7142       2 -72.7667       3 -73.0332       4 -73.4832       5 -73.1991
       6 -72.6673       7 -73.1020       8 -73.4084       9 -73.1947      10 -73.1867
      11 -73.0074      12 -72.9186      13 -73.2667      14 -72.9990      15 -73.0132
      16 -73.1214      17 -72.7005      18 -73.0518      19 -73.0090      20 -72.7119
      21 -72.7936      22 -72.7327      23 -73.3352      24 -73.4875      25 -73.2971
      26 -72.6501      27 -73.1233      28 -73.4236      29 -73.1952      30 -73.3006
      31 -72.9554      32 -72.9802      33 -73.2646      34 -73.0203      35 -73.1005
      36 -73.0106      37 -72.6776      38 -73.0400      39 -73.2948      40 -73.0985
      41 -72.7420      42 -72.7068      43 -73.3319      44 -73.2454      45 -72.8179
      46 -72.6648      47 -73.0460      48 -73.4275      49 -73.2078      50 -72.9228
      51 -72.9145      52 -73.0123      53 -73.2347      54 -73.0272      55 -72.7035
      56 -73.1127      57 -72.6472      58 -72.7335      59 -73.2721      60 -73.0095
      61 -72.8182      62 -72.7121      63 -73.0302      64 -73.2428      65 -73.2939
      66 -72.6794      67 -73.1227      68 -73.4106      69 -73.2088      70 -73.3020
      71 -72.9560      72 -72.9527      73 -73.2295      74 -73.0379      75 -73.1004
      76 -72.9997      77 -72.6664      78 -72.7277      79 -73.0209      80 -73.1035
      81 -67.6350      82 -67.5363      83 -67.3021      84 -67.5103      85 -67.7284
      86 -67.7203      87 -67.5194      88 -67.4477      89 -67.5791      90 -67.2818
      91 -65.9494      92 -67.7275      93 -67.7187      94 -67.5347      95 -67.4463
      96 -43.8932      97 -43.8529      98 -43.7271      99 -43.7453     100 -43.7831
     101 -43.8584     102 -43.7231     103 -43.6971     104 -43.7747     105 -43.7666
     106 -43.6560     107 -43.6580     108 -43.8825     109 -43.7650     110 -43.6878
     111 -43.7729     112 -88.3046     113 -88.2446     114 -88.1755     115 -88.1595
     116 -88.3152     117 -88.3022     118 -88.1955     119 -88.1664     120 -88.5776
     121 -88.2245     122 -88.3072     123 -88.2676     124 -88.2203     125 -88.2254
     126 -88.2383     127 -88.1373     128 -88.2435
```

Here p = 0.697, and C = −0.024 V with a scatter of 0.029 V, so the correction is 0.004 − 0.1763 × (−0.303)² + 0.1763 × (−1.303)² − (−1.303)(−0.024) − (−1)(−0.049) = +0.207 eV. Charge −2 then relaxes by (−2716.4446 + (0.207)) − (−2716.6826 + (−0.042)) = 0.49 eV.

The level is the difference of the two formation energies, 3.34 − (2.56) = 0.78 eV above the valence band. Between the two relaxed structures the atoms move by ΔQ = √(Σ m Δr²) = 1.34 amu^½ Å, and the furthest by 0.08 Å. At charge −2 an electron is on a host Ru 8.6 Å away. Charge −2 is never the lowest, so it is metastable. ΔQ counts only the supercell's atoms, so the frequency takes the relaxation energies E′ before any correction, 0.255 eV at charge −1 and 0.238 eV at −2. Taking that one coordinate as harmonic, ħω = ħ√(2E′)/ΔQ is then 34.5 and 33.4 meV. The Huang–Rhys factors, the corrected energies over those, are 8.4 and 14.6. An emission band's width is √(8 ln 2) S_g ħω_g √(coth(ħω_e/2kT)/S_e), where g is the state that it ends in and e the one that it starts from.

| The carrier comes from or goes to the | Zero-phonon line (eV) | Absorption (eV) | Emission (eV) | Width at 300 K (eV) |
|---|---|---|---|---|
| conduction band | 1.04 − 0.78 = 0.26 | 0.26 + 0.29 = 0.55 ± 0.20 | 0.26 − 0.49 = −0.23 ± 0.08 (so no light) |  |
| valence band | 0.78 | 0.78 + 0.49 = 1.27 ± 0.08 | 0.78 − 0.29 = 0.49 ± 0.20 | 0.24 |

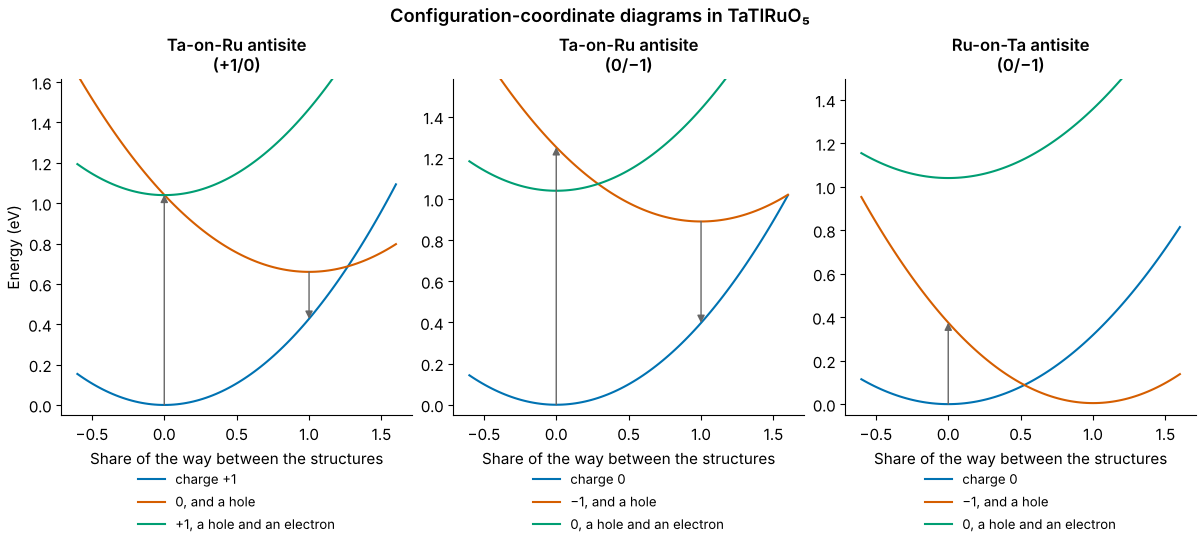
For three transitions that have a band shape, each charge state's energy along the straight line between the two relaxed structures, drawn as a parabola through its two calculated points. The arrow up is absorption of an electron from the valence band into the defect, and any arrow down is emission as a hole is caught. The green curve is the blue one raised by the gap.

### Limits

Only two points fix each parabola, so a large change of structure is described roughly. No transition's strength was calculated, nor the rate at which it would pass without light, so these are where bands would lie and not how bright they would be. An absorption above the gap would be hidden by the crystal's own. The error bars leave out the cell's size and the functional.
